# Simulated properties of Sc2Ti3Si3H30, polymorph S170

The nominal charges in Sc2Ti3Si3H30 are Sc +3, Ti +4, Si +4 and H -1. A structure search gave the polymorphs and their orderings their names. “The learned potential” is the interatomic potential of that search. These logs supplement a report on the compound, whose other calculations supply the inputs that aren't derived here.

S170, an ordered state, as relaxed in r²SCAN+rVV10 with no U, in fractional coordinates:
P1; a 3.258, b 5.236, c 26.364, α 93.0, β 90.5, γ 90.1
Sc 0.328 0.491 0.830
Sc 0.806 0.171 0.565
Ti 0.826 0.959 0.801
Ti 0.817 0.929 0.683
Ti 0.315 0.427 0.657
Si 0.821 0.543 0.741
Si 0.810 0.668 0.597
Si 0.321 0.186 0.742
H 0.333 0.593 0.445
H 0.766 0.572 0.340
H 0.562 0.526 0.232
H 0.273 0.518 0.114
H 0.808 0.006 0.935
H 0.285 0.080 0.047
H 0.847 0.655 0.362
H 0.880 0.028 0.182
H 0.806 0.567 0.541
H 0.674 0.101 0.427
H 0.317 0.764 0.679
H 0.832 0.258 0.847
H 0.260 0.444 0.916
H 0.790 0.011 0.963
H 0.327 0.884 0.829
H 0.830 0.174 0.414
H 0.089 0.042 0.302
H 0.763 0.107 0.164
H 0.400 0.991 0.063
H 0.933 0.583 0.017
H 0.399 0.597 0.132
H 0.212 0.135 0.288
H 0.442 0.628 0.246
H 0.303 0.116 0.522
H 0.268 0.706 0.461
H 0.310 0.192 0.606
H 0.828 0.702 0.852
H 0.813 0.235 0.647
H 0.788 0.473 0.016
H 0.415 0.553 0.917
Sc has 6 or 7 H at 1.95–2.32 Å; Ti has 3 or 4 H at 1.78–1.95 Å; Si has 0 or 1 H at 1.54 Å; H–H contacts of 0.74–0.76 Å.
By those neighbours, the Sc polyhedra share edges with one another and form chains; the Ti polyhedra share corners with one another and form chains and sheets; no two Si share an anion. All the bonds between cations and anions together form isolated groups and sheets.

A calculation below may use another cell or other axes, or relax the structure again.

## Powder patterns and thermal motion of polymorph S170

DFT here is VASP in r²SCAN+rVV10.

The phonons here are calculated in the learned interatomic potential that was used for the structure search.

A powder pattern is how a laboratory would recognise the phase. The lines' places follow from the cell by Bragg's law, λ = 2d sin θ, and their strengths from the structure factor F = Σ f·exp(−2π² g·U·g)·exp(2πi g·r), summed over the atoms. Here g is the reciprocal vector of length 1/d, r an atom's place, U its tensor of mean square displacements, and f its scattering strength. For X-rays f starts at the atomic number and falls with sin θ/λ, and for neutrons it's a fixed length, which doesn't grow with the atomic number. Both come from standard tables for neutral, natural atoms. The wavelength is set to λ = 1.5406 Å (copper Kα₁) throughout.

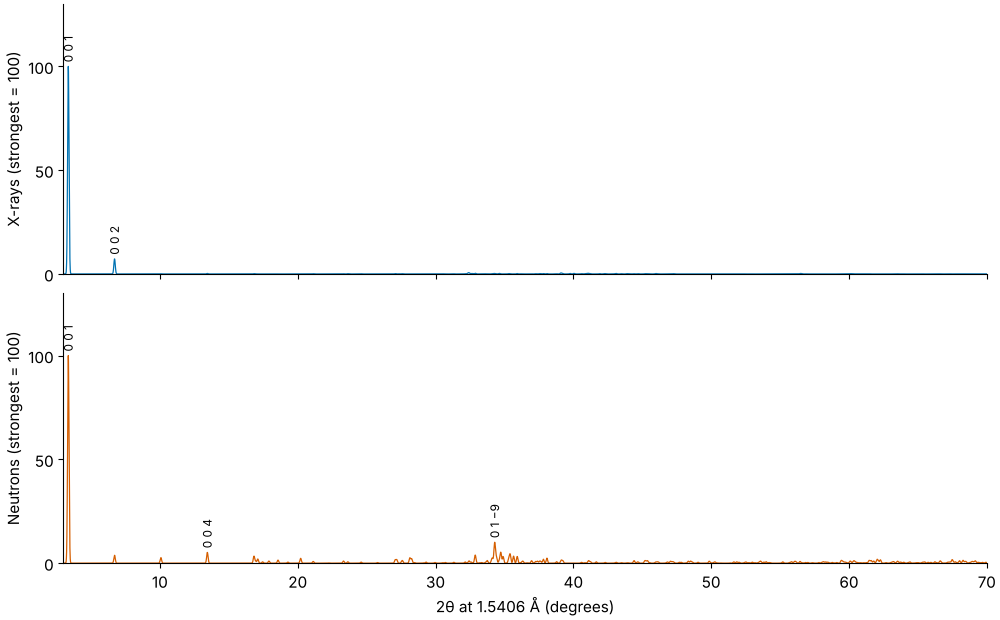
The calculated powder pattern of S170, for X-rays (top) and neutrons (bottom). Lines are given a full width of 0.12°, and some strong peaks are labelled, in the conventional cell of S170, by the reflection that adds the most at their top.

### Polymorph S170

DFT's static cell, in P1, has a = 3.258, b = 5.236 and c = 26.364 Å, with α = 93.0°, β = 90.5° and γ = 90.1°. No thermal expansion could be calculated for it, so that cell is used, and a warm sample's lines would shift.

Its harmonic phonons in the learned potential aren't all real as interpolated, so no thermal factors are applied, and the lines at high angles are too strong.

#### The strongest X-ray line, worked through

For 0 0 1, d = 26.3266 Å, so 2θ = 3.35° and sin θ/λ = 0.0190 per Å. Each element's sum is over its atoms in the calculated cell of 38, and holds their phases.

| Element | f (electrons) | Sum, real part | Imaginary part |
| --- | --- | --- | --- |
| H | 0.99 | 2.454 | 4.273 |
| Si | 13.91 | −0.931 | −2.567 |
| Sc | 20.86 | −0.436 | −1.277 |
| Ti | 21.87 | −0.645 | −2.697 |

Adding f times each sum gives |F| = 121.8 electrons. The line's strength is |F|² times the number of equivalent reflections, 2, times the Lorentz and polarisation factor (1 + cos²2θ)/(sin²θ·cos θ) = 2333.1. Neutrons have the same form without the factor 1 + cos²2θ.

#### Lines

From 2θ = 3.1° to 70°, 38 distinct reflections reach 1% of the strongest for X-rays or for neutrons. Reflections that overlap are listed apart.

| h k l | d (Å) | 2θ (°) | Equivalents | X-ray F (electrons) | X-ray strength (strongest = 100) | Neutron F (fm) | Neutron strength (strongest = 100) |
| --- | --- | --- | --- | --- | --- | --- | --- |
| 0 0 1 | 26.3266 | 3.35 | 2 | 121.8 | 100.0 | 36.8 | 100.0 |
| 0 0 2 | 13.1633 | 6.71 | 2 | 65.8 | 7.3 | 14.3 | 3.8 |
| 0 0 3 | 8.7755 | 10.07 | 2 | 10.0 | 0.1 | 18.0 | 2.7 |
| 0 0 4 | 6.5816 | 13.44 | 2 | 23.8 | 0.2 | 33.4 | 5.2 |
| 0 0 5 | 5.2653 | 16.82 | 2 | 24.0 | 0.1 | 33.4 | 3.3 |
| 0 1 −1 | 5.1803 | 17.10 | 2 | 15.0 | 0.1 | 26.2 | 2.0 |
| 0 1 −2 | 4.9489 | 17.91 | 2 | 9.2 | 0.0 | 19.6 | 1.0 |
| 0 1 2 | 4.7740 | 18.57 | 2 | 10.8 | 0.0 | 24.4 | 1.5 |
| 0 1 3 | 4.3915 | 20.20 | 2 | 6.9 | 0.0 | 22.3 | 1.0 |
| 0 0 6 | 4.3878 | 20.22 | 2 | 12.7 | 0.0 | 25.1 | 1.3 |
| 0 1 −5 | 3.8112 | 23.32 | 2 | 25.0 | 0.1 | 25.5 | 1.0 |
| 0 0 8 | 3.2908 | 27.07 | 2 | 41.6 | 0.2 | 36.0 | 1.5 |
| 0 1 6 | 3.2775 | 27.19 | 2 | 19.9 | 0.0 | 37.1 | 1.6 |
| 1 0 1 | 3.2289 | 27.60 | 2 | 28.0 | 0.1 | 29.9 | 1.0 |
| 1 0 −2 | 3.1691 | 28.14 | 2 | 21.0 | 0.0 | 47.6 | 2.5 |
| 1 0 2 | 3.1549 | 28.26 | 2 | 19.6 | 0.0 | 44.0 | 2.1 |
| 1 1 −2 | 2.7236 | 32.86 | 2 | 38.2 | 0.1 | 36.6 | 1.1 |
| 0 1 8 | 2.7215 | 32.88 | 2 | 48.3 | 0.1 | 56.2 | 2.6 |
| 1 −1 3 | 2.6535 | 33.75 | 2 | 26.3 | 0.0 | 39.8 | 1.2 |
| 1 0 −6 | 2.6275 | 34.10 | 2 | 30.9 | 0.1 | 47.1 | 1.7 |
| 0 2 −1 | 2.6149 | 34.26 | 2 | 40.0 | 0.1 | 63.0 | 3.0 |
| 0 2 0 | 2.6142 | 34.27 | 2 | 42.1 | 0.1 | 37.8 | 1.1 |
| 0 1 −9 | 2.6118 | 34.31 | 2 | 19.3 | 0.0 | 92.4 | 6.5 |
| 1 0 6 | 2.6035 | 34.42 | 2 | 28.8 | 0.0 | 59.7 | 2.7 |
| 0 2 1 | 2.5881 | 34.63 | 2 | 48.9 | 0.1 | 38.5 | 1.1 |
| 1 1 −4 | 2.5807 | 34.73 | 2 | 10.4 | 0.0 | 83.0 | 5.1 |
| 1 −1 4 | 2.5685 | 34.90 | 2 | 15.0 | 0.0 | 65.6 | 3.2 |
| 0 2 2 | 2.5388 | 35.33 | 2 | 40.5 | 0.1 | 48.5 | 1.7 |
| −1 1 4 | 2.5328 | 35.41 | 2 | 37.4 | 0.1 | 75.3 | 4.1 |
| 1 1 4 | 2.5155 | 35.66 | 2 | 40.7 | 0.1 | 69.1 | 3.4 |
| 0 1 9 | 2.4976 | 35.93 | 2 | 59.4 | 0.2 | 67.9 | 3.2 |
| −1 1 5 | 2.4296 | 36.97 | 2 | 46.8 | 0.1 | 42.2 | 1.2 |
| 1 1 −6 | 2.3766 | 37.82 | 2 | 60.4 | 0.2 | 54.6 | 1.9 |
| 1 −1 6 | 2.3612 | 38.08 | 2 | 63.4 | 0.2 | 61.9 | 2.4 |
| 0 2 5 | 2.2941 | 39.24 | 2 | 62.8 | 0.2 | 42.7 | 1.1 |
| −1 3 3 | 1.5039 | 61.62 | 2 | 5.7 | 0.0 | 62.9 | 1.1 |
| 0 3 −10 | 1.4896 | 62.28 | 2 | 40.1 | 0.0 | 66.0 | 1.2 |
| 2 1 −9 | 1.3869 | 67.48 | 2 | 16.7 | 0.0 | 78.4 | 1.5 |

### Limits

Texture, absorption, anomalous scattering and diffuse scattering are left out. The peaks' angles have no error bar, since the learned potential's relaxed structure is too far from DFT's for their lines to be compared. No thermal factors or expansion could be calculated for S170, since too many of its interpolated phonons in the learned potential are imaginary. Ordinary hydrogen gives neutrons a large incoherent background, and the deuteride's strengths would differ.

## Fermi surface and conduction of Sc2Ti3Si3H30 (S170)

The bands are VASP's, in r²SCAN, with a Hubbard U where the polymorph has one.

The values are those of state S170, which stands for the polymorph.

The cell, in Å, is the one relaxed in r²SCAN+rVV10, with 38 atoms. Tensors are in its Cartesian frame.

```
    3.2575     0.0001     0.0015
   -0.0055     5.2356     0.0025
   -0.2626    -1.3944    26.3258
```

The density was found in r²SCAN without spin polarisation or U, in VASP, with plane waves to 500 eV on a 10×6×2 mesh. The levels were then calculated on a 20×14×4 mesh, at 564 distinct points, and BoltzTraP2's Fourier series carried them to a 165×99×21 one. All that took 4141 s on 16 CPUs (AMD EPYC). These are the levels of the 6 bands that come nearest to the Fermi level, in eV from VASP's value of it, at the 120 points where one is nearest.

| k | Band 48 | Band 49 | Band 50 | Band 51 | Band 52 | Band 53 |
| --- | --- | --- | --- | --- | --- | --- |
| (0, 0, 0) | −0.112 | −0.003 | 0.306 | 0.320 | 0.526 | 0.805 |
| (0, 0, 0.25) | −0.112 | −0.003 | 0.306 | 0.320 | 0.526 | 0.805 |
| (0, 0, 0.5) | −0.112 | −0.003 | 0.306 | 0.320 | 0.526 | 0.805 |
| (−0.1, 0.357, 0) | −0.656 | −0.455 | 0.004 | 0.340 | 0.547 | 0.777 |
| (−0.1, 0.357, 0.25) | −0.656 | −0.455 | 0.004 | 0.340 | 0.547 | 0.777 |
| (0.1, −0.357, 0.25) | −0.656 | −0.455 | 0.004 | 0.340 | 0.547 | 0.777 |
| (−0.1, 0.357, 0.5) | −0.656 | −0.455 | 0.004 | 0.340 | 0.547 | 0.777 |
| (0.1, 0.357, 0) | −0.657 | −0.455 | 0.005 | 0.340 | 0.546 | 0.775 |
| (0.1, 0.357, 0.25) | −0.657 | −0.455 | 0.005 | 0.340 | 0.546 | 0.775 |
| (−0.1, −0.357, 0.25) | −0.657 | −0.455 | 0.005 | 0.340 | 0.546 | 0.775 |
| (0.1, 0.357, 0.5) | −0.657 | −0.455 | 0.005 | 0.340 | 0.546 | 0.775 |
| (0, 0.143, 0) | −0.172 | −0.009 | 0.098 | 0.343 | 0.660 | 0.819 |
| (0.25, 0.357, 0) | −1.321 | −0.990 | −0.362 | 0.009 | 0.354 | 0.618 |
| (0, 0.143, 0.25) | −0.172 | −0.009 | 0.098 | 0.343 | 0.660 | 0.819 |
| (0.25, 0.357, 0.25) | −1.321 | −0.990 | −0.362 | 0.009 | 0.354 | 0.618 |
| (−0.25, −0.357, 0.25) | −1.321 | −0.990 | −0.362 | 0.009 | 0.354 | 0.618 |
| (0, −0.143, 0.25) | −0.172 | −0.009 | 0.098 | 0.343 | 0.660 | 0.819 |
| (0, 0.143, 0.5) | −0.172 | −0.009 | 0.098 | 0.343 | 0.660 | 0.819 |
| (0.25, 0.357, 0.5) | −1.321 | −0.990 | −0.362 | 0.009 | 0.354 | 0.618 |
| (0.3, 0.357, 0) | −1.673 | −1.002 | −0.481 | 0.013 | 0.327 | 0.527 |
| (0.3, 0.357, 0.25) | −1.673 | −1.002 | −0.481 | 0.013 | 0.327 | 0.527 |
| (−0.3, −0.357, 0.25) | −1.673 | −1.002 | −0.481 | 0.013 | 0.327 | 0.527 |
| (0.3, 0.357, 0.5) | −1.673 | −1.002 | −0.481 | 0.013 | 0.327 | 0.527 |
| (−0.2, 0.429, 0) | −1.003 | −0.759 | −0.320 | −0.014 | 0.342 | 0.750 |
| (−0.2, 0.429, 0.25) | −1.003 | −0.759 | −0.320 | −0.014 | 0.342 | 0.750 |
| (0.2, −0.429, 0.25) | −1.003 | −0.759 | −0.320 | −0.014 | 0.342 | 0.750 |
| (−0.2, 0.429, 0.5) | −1.003 | −0.759 | −0.320 | −0.014 | 0.342 | 0.750 |
| (−0.25, 0.357, 0) | −1.324 | −0.988 | −0.362 | 0.016 | 0.343 | 0.602 |
| (0.2, 0.429, 0) | −1.002 | −0.764 | −0.315 | −0.016 | 0.339 | 0.769 |
| (0.45, 0.5, 0) | −2.099 | −0.774 | −0.326 | −0.016 | 0.332 | 0.627 |
| (−0.25, 0.357, 0.25) | −1.324 | −0.988 | −0.362 | 0.016 | 0.344 | 0.602 |
| (0.2, 0.429, 0.25) | −1.002 | −0.764 | −0.315 | −0.016 | 0.339 | 0.769 |
| (0.45, 0.5, 0.25) | −2.099 | −0.774 | −0.327 | −0.016 | 0.332 | 0.627 |
| (−0.45, 0.5, 0.25) | −2.099 | −0.774 | −0.327 | −0.016 | 0.332 | 0.627 |
| (−0.2, −0.429, 0.25) | −1.002 | −0.764 | −0.315 | −0.016 | 0.339 | 0.769 |
| (0.25, −0.357, 0.25) | −1.324 | −0.988 | −0.362 | 0.016 | 0.343 | 0.602 |
| (−0.25, 0.357, 0.5) | −1.324 | −0.988 | −0.362 | 0.016 | 0.343 | 0.602 |
| (0.2, 0.429, 0.5) | −1.002 | −0.764 | −0.315 | −0.016 | 0.339 | 0.769 |
| (0.45, 0.5, 0.5) | −2.099 | −0.774 | −0.326 | −0.016 | 0.332 | 0.627 |
| (−0.15, 0.143, 0) | −0.842 | −0.414 | 0.018 | 0.452 | 0.580 | 0.789 |
| (−0.15, 0.143, 0.25) | −0.842 | −0.414 | 0.018 | 0.452 | 0.580 | 0.789 |
| (0.15, −0.143, 0.25) | −0.842 | −0.414 | 0.018 | 0.452 | 0.580 | 0.789 |
| (−0.15, 0.143, 0.5) | −0.842 | −0.414 | 0.018 | 0.452 | 0.580 | 0.789 |
| (0.15, 0.143, 0) | −0.843 | −0.412 | 0.019 | 0.453 | 0.578 | 0.790 |
| (0.35, 0.143, 0) | −1.763 | −1.445 | −0.631 | −0.019 | 0.582 | 0.695 |
| (0.15, 0.143, 0.25) | −0.843 | −0.412 | 0.019 | 0.453 | 0.578 | 0.790 |
| (0.35, 0.143, 0.25) | −1.763 | −1.445 | −0.631 | −0.019 | 0.582 | 0.695 |
| (−0.35, −0.143, 0.25) | −1.763 | −1.445 | −0.631 | −0.019 | 0.582 | 0.695 |
| (−0.15, −0.143, 0.25) | −0.843 | −0.412 | 0.019 | 0.453 | 0.578 | 0.790 |
| (0.15, 0.143, 0.5) | −0.843 | −0.412 | 0.019 | 0.453 | 0.578 | 0.790 |
| (0.35, 0.143, 0.5) | −1.763 | −1.445 | −0.631 | −0.019 | 0.582 | 0.695 |
| (−0.3, 0.357, 0) | −1.677 | −1.003 | −0.476 | 0.020 | 0.301 | 0.533 |
| (−0.3, 0.357, 0.25) | −1.677 | −1.003 | −0.476 | 0.020 | 0.301 | 0.533 |
| (0.3, −0.357, 0.25) | −1.677 | −1.003 | −0.476 | 0.020 | 0.301 | 0.533 |
| (−0.3, 0.357, 0.5) | −1.677 | −1.003 | −0.476 | 0.020 | 0.301 | 0.533 |
| (0.1, 0.429, 0) | −0.647 | −0.518 | −0.021 | 0.265 | 0.518 | 0.763 |
| (0.1, 0.429, 0.25) | −0.647 | −0.518 | −0.021 | 0.265 | 0.518 | 0.763 |
| (−0.1, −0.429, 0.25) | −0.647 | −0.518 | −0.021 | 0.265 | 0.518 | 0.763 |
| (0.1, 0.429, 0.5) | −0.647 | −0.518 | −0.021 | 0.265 | 0.518 | 0.763 |
| (−0.1, 0.429, 0) | −0.645 | −0.518 | −0.023 | 0.265 | 0.520 | 0.764 |
| (−0.1, 0.429, 0.25) | −0.645 | −0.518 | −0.023 | 0.265 | 0.520 | 0.764 |
| (0.1, −0.429, 0.25) | −0.645 | −0.518 | −0.023 | 0.265 | 0.520 | 0.764 |
| (−0.1, 0.429, 0.5) | −0.645 | −0.518 | −0.023 | 0.265 | 0.520 | 0.764 |
| (−0.35, 0.143, 0) | −1.768 | −1.449 | −0.629 | −0.026 | 0.591 | 0.716 |
| (−0.35, 0.143, 0.25) | −1.768 | −1.449 | −0.629 | −0.026 | 0.591 | 0.716 |
| (0.35, −0.143, 0.25) | −1.768 | −1.449 | −0.629 | −0.026 | 0.591 | 0.716 |
| (−0.35, 0.143, 0.5) | −1.768 | −1.449 | −0.629 | −0.026 | 0.591 | 0.716 |
| (−0.4, 0.286, 0) | −1.872 | −1.109 | −0.662 | 0.029 | 0.353 | 0.677 |
| (−0.4, 0.286, 0.25) | −1.872 | −1.109 | −0.662 | 0.029 | 0.353 | 0.677 |
| (0.4, −0.286, 0.25) | −1.872 | −1.109 | −0.662 | 0.029 | 0.353 | 0.677 |
| (−0.4, 0.286, 0.5) | −1.872 | −1.109 | −0.662 | 0.029 | 0.353 | 0.677 |
| (0.4, 0.429, 0) | −2.031 | −0.778 | −0.491 | −0.031 | 0.327 | 0.551 |
| (0.4, 0.429, 0.25) | −2.031 | −0.778 | −0.491 | −0.031 | 0.327 | 0.551 |
| (−0.4, −0.429, 0.25) | −2.031 | −0.778 | −0.491 | −0.031 | 0.327 | 0.551 |
| (0.4, 0.429, 0.5) | −2.031 | −0.777 | −0.491 | −0.031 | 0.327 | 0.551 |
| (−0.05, 0.071, 0) | −0.299 | 0.033 | 0.199 | 0.369 | 0.607 | 0.827 |
| (0.1, 0.286, 0) | −0.628 | −0.371 | 0.033 | 0.406 | 0.573 | 0.820 |
| (−0.1, 0.286, 0) | −0.627 | −0.371 | 0.033 | 0.405 | 0.574 | 0.820 |
| (0.1, 0.5, 0) | −0.612 | −0.563 | −0.033 | 0.234 | 0.501 | 0.771 |
| (−0.05, 0.071, 0.25) | −0.299 | 0.033 | 0.199 | 0.369 | 0.607 | 0.827 |
| (0.1, 0.286, 0.25) | −0.628 | −0.371 | 0.033 | 0.406 | 0.573 | 0.820 |
| (−0.1, 0.286, 0.25) | −0.627 | −0.371 | 0.033 | 0.405 | 0.574 | 0.820 |
| (0.1, 0.5, 0.25) | −0.612 | −0.563 | −0.033 | 0.234 | 0.501 | 0.771 |
| (−0.1, 0.5, 0.25) | −0.612 | −0.563 | −0.033 | 0.234 | 0.501 | 0.771 |
| (0.1, −0.286, 0.25) | −0.627 | −0.371 | 0.033 | 0.405 | 0.574 | 0.820 |
| (−0.1, −0.286, 0.25) | −0.628 | −0.371 | 0.033 | 0.406 | 0.573 | 0.820 |
| (0.05, −0.071, 0.25) | −0.299 | 0.033 | 0.199 | 0.369 | 0.607 | 0.827 |
| (−0.05, 0.071, 0.5) | −0.299 | 0.033 | 0.199 | 0.369 | 0.607 | 0.827 |
| (0.1, 0.286, 0.5) | −0.628 | −0.371 | 0.033 | 0.406 | 0.573 | 0.820 |
| (−0.1, 0.286, 0.5) | −0.627 | −0.371 | 0.033 | 0.405 | 0.574 | 0.820 |
| (0.1, 0.5, 0.5) | −0.612 | −0.563 | −0.033 | 0.234 | 0.501 | 0.771 |
| (0.05, 0.071, 0) | −0.299 | 0.035 | 0.198 | 0.367 | 0.607 | 0.830 |
| (0.05, 0.071, 0.25) | −0.299 | 0.035 | 0.198 | 0.367 | 0.607 | 0.830 |
| (−0.05, −0.071, 0.25) | −0.299 | 0.035 | 0.198 | 0.367 | 0.607 | 0.830 |
| (0.05, 0.071, 0.5) | −0.299 | 0.035 | 0.198 | 0.367 | 0.607 | 0.830 |
| (−0.35, 0.214, 0) | −1.743 | −1.351 | −0.602 | 0.040 | 0.435 | 0.678 |
| (−0.35, 0.214, 0.25) | −1.743 | −1.351 | −0.602 | 0.040 | 0.435 | 0.678 |
| (0.35, −0.214, 0.25) | −1.743 | −1.351 | −0.602 | 0.040 | 0.435 | 0.678 |
| (−0.35, 0.214, 0.5) | −1.743 | −1.351 | −0.602 | 0.040 | 0.435 | 0.678 |
| (−0.4, 0.429, 0) | −2.033 | −0.784 | −0.475 | −0.041 | 0.311 | 0.569 |
| (−0.4, 0.429, 0.25) | −2.033 | −0.784 | −0.475 | −0.041 | 0.311 | 0.569 |
| (0.4, −0.429, 0.25) | −2.033 | −0.784 | −0.475 | −0.041 | 0.311 | 0.569 |
| (−0.4, 0.429, 0.5) | −2.033 | −0.784 | −0.475 | −0.041 | 0.311 | 0.569 |
| (0.4, 0.286, 0) | −1.867 | −1.102 | −0.673 | 0.046 | 0.339 | 0.661 |
| (0.4, 0.286, 0.25) | −1.867 | −1.102 | −0.673 | 0.046 | 0.339 | 0.661 |
| (−0.4, −0.286, 0.25) | −1.867 | −1.102 | −0.673 | 0.046 | 0.339 | 0.661 |
| (0.4, 0.286, 0.5) | −1.867 | −1.102 | −0.673 | 0.046 | 0.339 | 0.661 |
| (0.45, 0.286, 0) | −1.900 | −1.017 | −0.731 | −0.048 | 0.433 | 0.768 |
| (0.45, 0.286, 0.25) | −1.900 | −1.017 | −0.731 | −0.048 | 0.433 | 0.768 |
| (−0.45, −0.286, 0.25) | −1.900 | −1.017 | −0.731 | −0.048 | 0.433 | 0.768 |
| (0.45, 0.286, 0.5) | −1.900 | −1.017 | −0.731 | −0.048 | 0.433 | 0.768 |
| (0.2, 0, 0) | −1.071 | −0.744 | −0.052 | 0.389 | 0.608 | 0.879 |
| (0.35, 0.214, 0) | −1.737 | −1.347 | −0.607 | 0.052 | 0.422 | 0.660 |
| (0.2, 0, 0.25) | −1.071 | −0.744 | −0.052 | 0.389 | 0.608 | 0.879 |
| (−0.2, 0, 0.25) | −1.071 | −0.744 | −0.052 | 0.389 | 0.608 | 0.879 |
| (0.35, 0.214, 0.25) | −1.737 | −1.347 | −0.607 | 0.052 | 0.422 | 0.660 |
| (−0.35, −0.214, 0.25) | −1.737 | −1.347 | −0.607 | 0.052 | 0.422 | 0.661 |
| (0.2, 0, 0.5) | −1.071 | −0.744 | −0.052 | 0.389 | 0.608 | 0.879 |
| (0.35, 0.214, 0.5) | −1.737 | −1.347 | −0.607 | 0.052 | 0.422 | 0.661 |
| (−0.15, 0.214, 0) | −0.854 | −0.458 | −0.055 | 0.439 | 0.567 | 0.729 |

For the density VASP printed:

```
       N       E                     dE             d eps       ncg     rms          rms(c)
DAV:   1    -0.212701713378E+03   -0.21270E+03   -0.11586E+01 20800   0.262E+01    0.912E+00
DAV:   2    -0.215643566659E+03   -0.29419E+01   -0.30652E+01 21328   0.321E+01    0.183E+01
DAV:   3    -0.209848650085E+03    0.57949E+01   -0.28114E+01 20440   0.342E+01    0.654E+00
DAV:   4    -0.209182118151E+03    0.66653E+00   -0.69562E+00 20624   0.932E+00    0.350E+00
DAV:   5    -0.209132946157E+03    0.49172E-01   -0.55050E-01 20632   0.349E+00    0.269E+00
DAV:   6    -0.209109610922E+03    0.23335E-01   -0.12645E-01 20163   0.268E+00    0.256E+00
DAV:   7    -0.209002667595E+03    0.10694E+00   -0.24821E-01 21480   0.334E+00    0.864E-01
DAV:   8    -0.209013173616E+03   -0.10506E-01   -0.11110E-01 21622   0.178E+00    0.600E-01
DAV:   9    -0.209005271510E+03    0.79021E-02   -0.30443E-02 21408   0.108E+00    0.273E-01
DAV:  10    -0.209003602262E+03    0.16692E-02   -0.86841E-03 21616   0.600E-01    0.746E-02
DAV:  11    -0.209003417733E+03    0.18453E-03   -0.12882E-03 20984   0.240E-01    0.464E-02
DAV:  12    -0.209003335130E+03    0.82603E-04   -0.15047E-04 17848   0.823E-02    0.286E-02
DAV:  13    -0.209003193583E+03    0.14155E-03   -0.13771E-04 16592   0.910E-02    0.110E-02
DAV:  14    -0.209003197597E+03   -0.40143E-05   -0.95167E-05 14088   0.460E-02    0.786E-03
DAV:  15    -0.209003192566E+03    0.50304E-05   -0.95499E-06 11464   0.302E-02
   1 F= -.20900319E+03 E0= -.20899128E+03  d E =-.238159E-01
```

### The Fermi surface

Counting the electrons on the fine mesh at 300 K puts the Fermi level −5 meV from VASP's. The sheets are:

| Band | Share of the zone filled | States per eV and cell | Speed (10⁶ m/s) | Width (eV) |
| --- | --- | --- | --- | --- |
| 49 | 0.973 | 0.737 | 0.24 | 1.62 |
| 50 | 0.739 | 1.35 | 0.26 | 1.43 |
| 51 | 0.288 | 2.26 | 0.29 | 0.98 |

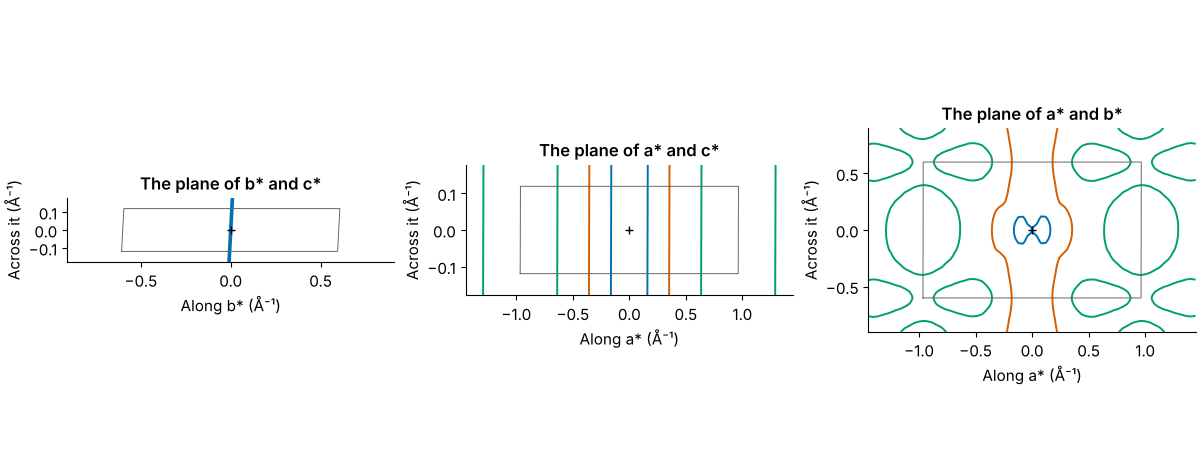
The Fermi surface of Sc2Ti3Si3H30 (S170), cut by three planes through Γ, which the cross marks. The grey outline is one cell of the reciprocal lattice, whose a*, b* and c* lie along the Cartesian directions (1.00, 0.00, 0.01), (0.00, 1.00, 0.05) and (0.00, 0.00, 1.00). A long, thin plane is stretched, so its two axes have different scales. Colours tell the bands apart.

### Conduction

With one time τ between collisions, σ/τ = e² ∑ vv (−∂f/∂E) over a unit volume. At 300 K, in 10¹⁹ S/(m s), it is:

```
    6.821    -0.071     0.003
   -0.071     4.722     0.002
    0.003     0.002     0.000
```

Each principal value gives a plasma energy ħ√(σ/τε₀). With one free path λ instead, σ/λ is the same sum with each term over its speed. In 10¹⁴ S/m² it is:

```
    2.431    -0.015     0.001
   -0.015     1.668     0.001
    0.001     0.001     0.000
```

3 bands cross the Fermi level, with 0.11 states per eV and atom and a root mean square speed of 0.27×10⁶ m/s. The unscreened plasma energies along the principal axes are under 0.01, 1.5 and 1.8 eV. The product of the resistivity and the free path is 73×10⁻¹⁶ Ω m², the inverse of the mean σ/λ, which is for grains side by side.

| T (K) | Fermi level (meV) | States per eV and atom | σ/τ (S/(m s)) | σ/τ on the coarser mesh | S (μV/K) | S on the coarser mesh |
| --- | --- | --- | --- | --- | --- | --- |
| 300 | −5 | 0.115 | 3.85×10¹⁹ | 3.10×10¹⁹ | +3.8 | +9.1 |
| 600 | −8 | 0.116 | 3.71×10¹⁹ | 3.02×10¹⁹ | +13.0 | +15.6 |
| 900 | −13 | 0.118 | 3.59×10¹⁹ | 2.94×10¹⁹ | +18.9 | +21.2 |

### Limits

The crystal conducts over twenty times worse along (0.00, 0.00, 1.00) than across it, so band transport hardly applies that way. A mesh twice as coarse, on the same density, changes the mean σ/τ by 19%, and a Fourier series smooths the places where bands cross. Spin–orbit coupling is left out. The time between collisions wasn't calculated, since that needs the coupling to phonons, so no resistivity is predicted. One time for all carriers often gives a metal's Seebeck coefficient the wrong sign.
